# Simulated properties of K3AgSe2O6, polymorph S377

The nominal charges in K3AgSe2O6 are K +1, Ag +1, Se +4 and O -2. A structure search gave the polymorphs and their orderings their names. “The learned potential” is the interatomic potential of that search. These logs supplement a report on the compound, whose other calculations supply the inputs that aren't derived here.

S370, an ordered state of polymorph S377, as relaxed in r²SCAN+rVV10 with no U, in fractional coordinates:
P1; a 5.827, b 6.893, c 10.396, α 90.5, β 93.1, γ 91.0
K 0.746 0.157 0.101
K 0.245 0.985 0.254
K 0.758 0.005 0.767
K 0.274 0.837 0.921
K 0.765 0.840 0.428
K 0.256 0.150 0.570
Ag 0.261 0.486 0.251
Ag 0.759 0.503 0.757
Se 0.756 0.648 0.095
Se 0.240 0.342 0.923
Se 0.259 0.646 0.595
Se 0.758 0.344 0.427
O 0.834 0.805 0.980
O 0.482 0.711 0.702
O 0.036 0.763 0.658
O 0.278 0.223 0.064
O 0.951 0.305 0.889
O 0.751 0.229 0.570
O 0.311 0.784 0.466
O 0.364 0.192 0.819
O 0.943 0.204 0.348
O 0.531 0.765 0.156
O 0.500 0.274 0.353
O 0.964 0.687 0.216
K has 6 or 7 O at 2.52–3.21 Å (uncounted ones from 3.30); Ag has 3 or 4 O at 2.22–2.70 Å (uncounted ones from 2.69); Se has 3 O at 1.69–1.72 Å.
By those neighbours, the K polyhedra share corners, edges and faces with one another and form sheets; no two Ag share an anion; no two Se share an anion. All the bonds between cations and anions together form a three-dimensional network.

A calculation below may use another cell or other axes, or relax the structure again.

## Powder patterns and thermal motion of polymorph S377

DFT here is VASP in r²SCAN+rVV10.

The phonons here are calculated in the learned interatomic potential that was used for the structure search.

A powder pattern is how a laboratory would recognise the phase. The lines' places follow from the cell by Bragg's law, λ = 2d sin θ, and their strengths from the structure factor F = Σ f·exp(−2π² g·U·g)·exp(2πi g·r), summed over the atoms. Here g is the reciprocal vector of length 1/d, r an atom's place, U its tensor of mean square displacements, and f its scattering strength. For X-rays f starts at the atomic number and falls with sin θ/λ, and for neutrons it's a fixed length, which doesn't grow with the atomic number. Both come from standard tables for neutral, natural atoms. The wavelength is set to λ = 1.5406 Å (copper Kα₁) throughout.

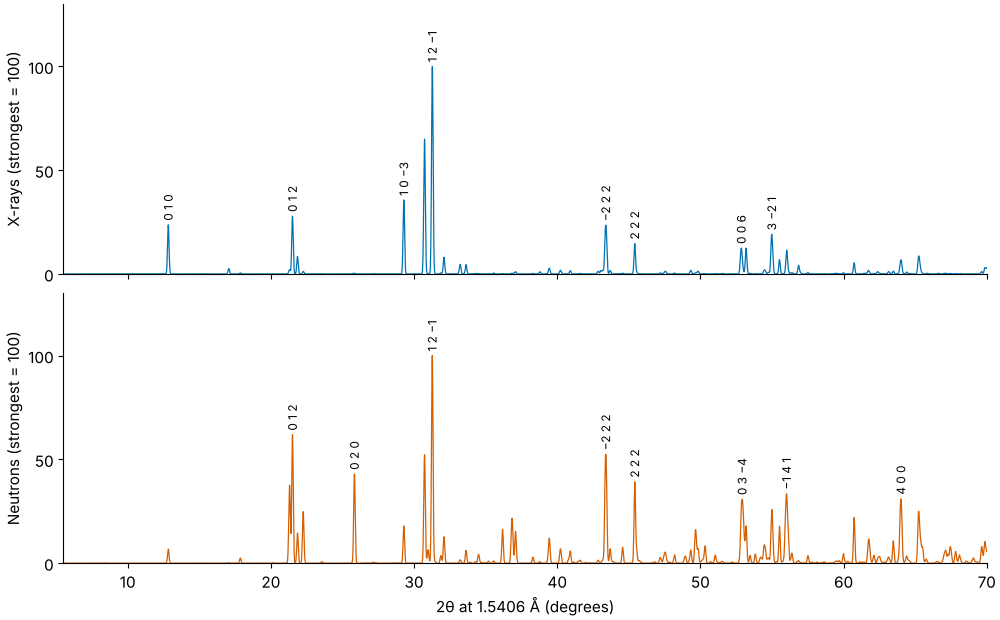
The calculated powder pattern of S377, for X-rays (top) and neutrons (bottom). Lines are given a full width of 0.12°, and some strong peaks are labelled, in the conventional cell of S377, by the reflection that adds the most at their top.

### Polymorph S377

DFT's static cell, in P1, has a = 5.827, b = 6.893 and c = 10.396 Å, with α = 90.5°, β = 93.1° and γ = 91.0°. No thermal expansion could be calculated for it, so that cell is used, and a warm sample's lines would shift.

Its harmonic phonons in the learned potential aren't all real as interpolated, so no thermal factors are applied, and the lines at high angles are too strong.

#### The strongest X-ray line, worked through

For 1 2 −1, d = 2.8577 Å, so 2θ = 31.27° and sin θ/λ = 0.1750 per Å. Each element's sum is over its atoms in the calculated cell of 24, and holds their phases.

| Element | f (electrons) | Sum, real part | Imaginary part |
| --- | --- | --- | --- |
| O | 6.05 | 0.742 | −2.587 |
| K | 14.49 | 5.913 | −0.304 |
| Se | 28.03 | 3.920 | −0.397 |
| Ag | 39.67 | 1.992 | −0.059 |

Adding f times each sum gives |F| = 281.1 electrons. The line's strength is |F|² times the number of equivalent reflections, 2, times the Lorentz and polarisation factor (1 + cos²2θ)/(sin²θ·cos θ) = 24.7. Neutrons have the same form without the factor 1 + cos²2θ.

#### Lines

From 2θ = 3.1° to 70°, 223 distinct reflections reach 1% of the strongest for X-rays or for neutrons. These are the 150 strongest. Reflections that overlap are listed apart.

| h k l | d (Å) | 2θ (°) | Equivalents | X-ray F (electrons) | X-ray strength (strongest = 100) | Neutron F (fm) | Neutron strength (strongest = 100) |
| --- | --- | --- | --- | --- | --- | --- | --- |
| 0 1 0 | 6.8922 | 12.83 | 2 | 87.9 | 62.2 | 11.7 | 14.9 |
| 1 0 −1 | 5.1965 | 17.05 | 2 | 27.0 | 3.3 | 2.4 | 0.4 |
| 0 0 2 | 5.1903 | 17.07 | 2 | 28.8 | 3.7 | 1.7 | 0.2 |
| 1 0 1 | 4.9614 | 17.86 | 2 | 18.3 | 1.4 | 9.8 | 5.5 |
| −1 1 1 | 4.1711 | 21.28 | 2 | 32.8 | 3.1 | 33.5 | 45.4 |
| 0 1 −2 | 4.1638 | 21.32 | 2 | 31.3 | 2.8 | 32.7 | 43.3 |
| 0 1 2 | 4.1286 | 21.51 | 2 | 115.1 | 37.0 | 41.7 | 69.0 |
| 1 1 −1 | 4.1278 | 21.51 | 2 | 114.1 | 36.4 | 41.2 | 67.4 |
| 1 −1 1 | 4.0630 | 21.86 | 2 | 90.2 | 22.0 | 28.8 | 31.9 |
| 1 1 1 | 3.9912 | 22.26 | 2 | 34.6 | 3.1 | 38.2 | 54.3 |
| 0 2 0 | 3.4461 | 25.83 | 2 | 19.5 | 0.7 | 58.2 | 94.4 |
| 1 0 −3 | 3.0474 | 29.28 | 2 | 253.5 | 93.7 | 42.4 | 39.4 |
| 2 0 0 | 2.9088 | 30.71 | 2 | 263.6 | 91.5 | 55.5 | 61.8 |
| 1 0 3 | 2.9054 | 30.75 | 2 | 262.0 | 90.2 | 54.9 | 60.5 |
| −1 2 1 | 2.8864 | 30.96 | 2 | 14.1 | 0.3 | 19.0 | 7.2 |
| 0 2 −2 | 2.8826 | 31.00 | 2 | 14.3 | 0.3 | 20.5 | 8.3 |
| 0 2 2 | 2.8593 | 31.26 | 2 | 279.1 | 98.7 | 70.9 | 97.7 |
| 1 2 −1 | 2.8577 | 31.27 | 2 | 281.1 | 100.0 | 71.8 | 100.0 |
| 1 −2 1 | 2.8556 | 31.30 | 2 | 248.9 | 78.3 | 39.7 | 30.6 |
| 1 2 1 | 2.8057 | 31.87 | 2 | 32.1 | 1.3 | 20.7 | 8.0 |
| −1 1 3 | 2.7883 | 32.07 | 2 | 93.7 | 10.5 | 26.1 | 12.6 |
| 1 1 −3 | 2.7859 | 32.10 | 2 | 98.2 | 11.5 | 29.9 | 16.6 |
| 2 −1 0 | 2.6964 | 33.20 | 2 | 80.0 | 7.1 | 10.7 | 2.0 |
| 1 −1 3 | 2.6927 | 33.25 | 2 | 76.4 | 6.5 | 10.5 | 1.9 |
| 2 1 0 | 2.6636 | 33.62 | 2 | 71.7 | 5.6 | 18.1 | 5.5 |
| 1 1 3 | 2.6621 | 33.64 | 2 | 77.4 | 6.5 | 22.1 | 8.3 |
| 2 0 −2 | 2.5983 | 34.49 | 2 | 12.0 | 0.1 | 17.8 | 5.1 |
| 0 0 4 | 2.5951 | 34.53 | 2 | 14.8 | 0.2 | 15.7 | 4.0 |
| 2 0 2 | 2.4807 | 36.18 | 2 | 21.1 | 0.4 | 49.2 | 35.9 |
| −2 1 2 | 2.4400 | 36.81 | 2 | 25.8 | 0.6 | 44.9 | 28.9 |
| 0 1 −4 | 2.4358 | 36.87 | 2 | 23.4 | 0.5 | 45.5 | 29.7 |
| 2 1 −2 | 2.4226 | 37.08 | 2 | 40.8 | 1.5 | 33.8 | 16.2 |
| 0 1 4 | 2.4216 | 37.09 | 2 | 39.2 | 1.3 | 34.6 | 17.0 |
| 2 −1 2 | 2.3482 | 38.30 | 2 | 29.2 | 0.7 | 21.8 | 6.3 |
| 2 1 2 | 2.3203 | 38.78 | 2 | 58.7 | 2.7 | 10.6 | 1.5 |
| −1 2 3 | 2.2842 | 39.42 | 2 | 65.9 | 3.3 | 28.8 | 10.5 |
| −1 1 4 | 2.2820 | 39.46 | 2 | 30.9 | 0.7 | 16.9 | 3.6 |
| 1 2 −3 | 2.2815 | 39.46 | 2 | 70.0 | 3.7 | 31.4 | 12.5 |
| 2 −2 0 | 2.2417 | 40.19 | 2 | 58.8 | 2.5 | 25.2 | 7.8 |
| 1 −2 3 | 2.2390 | 40.25 | 2 | 62.3 | 2.8 | 27.8 | 9.4 |
| 1 −1 4 | 2.2117 | 40.77 | 2 | 22.4 | 0.4 | 15.1 | 2.7 |
| 2 2 0 | 2.2043 | 40.91 | 2 | 55.9 | 2.2 | 24.1 | 6.9 |
| 1 2 3 | 2.2041 | 40.91 | 2 | 51.8 | 1.9 | 21.4 | 5.4 |
| 2 0 3 | 2.1693 | 41.60 | 2 | 30.5 | 0.6 | 16.1 | 3.0 |
| 1 −3 1 | 2.0998 | 43.04 | 2 | 81.8 | 4.2 | 7.6 | 0.6 |
| −2 2 2 | 2.0856 | 43.35 | 2 | 262.5 | 42.5 | 87.3 | 81.6 |
| 0 2 −4 | 2.0819 | 43.43 | 2 | 259.9 | 41.5 | 83.8 | 74.9 |
| 1 3 1 | 2.0700 | 43.69 | 2 | 85.1 | 4.4 | 38.0 | 15.3 |
| 2 −2 2 | 2.0315 | 44.57 | 2 | 44.1 | 1.1 | 40.6 | 16.9 |
| 2 2 2 | 1.9956 | 45.41 | 2 | 262.5 | 38.3 | 92.9 | 85.3 |
| 2 0 −4 | 1.9909 | 45.53 | 2 | 38.9 | 0.8 | 21.9 | 4.7 |
| 1 0 −5 | 1.9898 | 45.55 | 2 | 47.2 | 1.2 | 29.2 | 8.4 |
| 3 0 −1 | 1.9251 | 47.17 | 2 | 41.0 | 0.9 | 22.0 | 4.5 |
| 1 0 5 | 1.9226 | 47.24 | 2 | 38.7 | 0.8 | 17.3 | 2.8 |
| −2 1 4 | 1.9152 | 47.43 | 2 | 38.5 | 0.7 | 21.9 | 4.4 |
| 1 1 −5 | 1.9130 | 47.49 | 2 | 37.4 | 0.7 | 21.2 | 4.1 |
| −1 1 5 | 1.9104 | 47.56 | 2 | 54.5 | 1.5 | 21.4 | 4.2 |
| 2 1 −4 | 1.9101 | 47.57 | 2 | 56.3 | 1.6 | 23.6 | 5.1 |
| 3 0 1 | 1.8878 | 48.16 | 2 | 32.8 | 0.5 | 20.1 | 3.6 |
| 2 0 4 | 1.8863 | 48.20 | 2 | 38.0 | 0.7 | 25.8 | 5.9 |
| −3 1 1 | 1.8616 | 48.89 | 2 | 10.1 | 0.0 | 23.2 | 4.7 |
| 1 −1 5 | 1.8585 | 48.97 | 2 | 10.1 | 0.0 | 23.6 | 4.8 |
| 3 1 −1 | 1.8468 | 49.30 | 2 | 73.2 | 2.5 | 30.2 | 7.8 |
| 1 1 5 | 1.8453 | 49.35 | 2 | 75.1 | 2.6 | 29.6 | 7.5 |
| −1 3 3 | 1.8355 | 49.63 | 2 | 41.9 | 0.8 | 47.9 | 19.5 |
| 1 3 −3 | 1.8334 | 49.69 | 2 | 43.4 | 0.9 | 51.8 | 22.7 |
| 3 −1 1 | 1.8292 | 49.81 | 2 | 67.2 | 2.0 | 33.1 | 9.3 |
| 2 −1 4 | 1.8275 | 49.86 | 2 | 65.3 | 1.9 | 30.6 | 7.9 |
| 3 1 1 | 1.8123 | 50.31 | 2 | 18.9 | 0.2 | 32.3 | 8.6 |
| 2 1 4 | 1.8113 | 50.34 | 2 | 22.8 | 0.2 | 35.2 | 10.3 |
| 1 3 3 | 1.7883 | 51.03 | 2 | 22.1 | 0.2 | 22.6 | 4.1 |
| 2 3 0 | 1.7881 | 51.04 | 2 | 26.0 | 0.3 | 23.1 | 4.3 |
| 3 0 −3 | 1.7322 | 52.81 | 2 | 208.3 | 17.1 | 43.6 | 14.6 |
| −2 3 2 | 1.7304 | 52.87 | 2 | 118.7 | 5.5 | 64.4 | 31.8 |
| 0 0 6 | 1.7301 | 52.88 | 2 | 206.1 | 16.7 | 43.1 | 14.2 |
| 0 3 −4 | 1.7278 | 52.95 | 2 | 119.9 | 5.6 | 64.8 | 32.0 |
| −2 2 4 | 1.7276 | 52.96 | 2 | 29.9 | 0.4 | 45.8 | 16.0 |
| 1 2 −5 | 1.7251 | 53.04 | 2 | 35.2 | 0.5 | 50.8 | 19.6 |
| 0 4 0 | 1.7230 | 53.11 | 2 | 9.8 | 0.0 | 21.6 | 3.6 |
| −1 2 5 | 1.7212 | 53.17 | 2 | 206.5 | 16.6 | 47.1 | 16.8 |
| 2 2 −4 | 1.7202 | 53.21 | 2 | 214.4 | 17.8 | 54.2 | 22.2 |
| 0 3 4 | 1.7127 | 53.46 | 2 | 33.5 | 0.4 | 24.2 | 4.4 |
| 2 3 −2 | 1.7119 | 53.48 | 2 | 33.8 | 0.4 | 23.3 | 4.1 |
| 2 −3 2 | 1.7016 | 53.83 | 2 | 10.7 | 0.0 | 34.1 | 8.7 |
| −3 2 1 | 1.6917 | 54.17 | 2 | 10.6 | 0.0 | 26.7 | 5.2 |
| 1 −2 5 | 1.6889 | 54.27 | 2 | 8.6 | 0.0 | 24.6 | 4.4 |
| −3 1 3 | 1.6843 | 54.43 | 2 | 100.4 | 3.7 | 45.2 | 14.9 |
| 0 1 −6 | 1.6815 | 54.53 | 2 | 100.1 | 3.7 | 42.3 | 13.0 |
| 3 1 −3 | 1.6756 | 54.74 | 2 | 53.8 | 1.1 | 20.2 | 3.0 |
| 2 3 2 | 1.6700 | 54.94 | 2 | 82.7 | 2.5 | 30.1 | 6.5 |
| 3 2 −1 | 1.6698 | 54.94 | 2 | 199.2 | 14.3 | 35.8 | 9.2 |
| 1 2 5 | 1.6692 | 54.97 | 2 | 200.2 | 14.4 | 41.1 | 12.2 |
| 3 −2 1 | 1.6685 | 54.99 | 2 | 215.1 | 16.6 | 58.6 | 24.6 |
| 2 −2 4 | 1.6670 | 55.05 | 2 | 211.4 | 16.0 | 54.0 | 20.9 |
| 3 0 3 | 1.6538 | 55.52 | 2 | 226.2 | 18.0 | 74.4 | 39.1 |
| 3 2 1 | 1.6431 | 55.92 | 2 | 27.7 | 0.3 | 44.9 | 14.1 |
| 2 2 4 | 1.6426 | 55.93 | 2 | 33.6 | 0.4 | 51.4 | 18.5 |
| −1 4 1 | 1.6408 | 56.00 | 2 | 216.8 | 16.2 | 70.5 | 34.7 |
| 0 4 −2 | 1.6396 | 56.04 | 2 | 219.1 | 16.5 | 72.4 | 36.5 |
| 1 −4 1 | 1.6372 | 56.13 | 2 | 92.6 | 2.9 | 60.3 | 25.3 |
| 0 4 2 | 1.6310 | 56.37 | 2 | 53.3 | 1.0 | 28.2 | 5.5 |
| 1 4 −1 | 1.6302 | 56.40 | 2 | 52.9 | 1.0 | 28.4 | 5.6 |
| 1 4 1 | 1.6183 | 56.85 | 2 | 180.6 | 10.9 | 19.2 | 2.5 |
| 3 1 3 | 1.6013 | 57.51 | 2 | 72.8 | 1.7 | 34.5 | 8.0 |
| 3 2 −3 | 1.5410 | 59.98 | 2 | 52.8 | 0.8 | 27.1 | 4.6 |
| 0 2 6 | 1.5407 | 59.99 | 2 | 51.1 | 0.8 | 29.7 | 5.5 |
| 2 0 −6 | 1.5237 | 60.73 | 2 | 221.2 | 14.1 | 88.7 | 48.4 |
| −1 3 5 | 1.5021 | 61.70 | 2 | 90.6 | 2.3 | 41.5 | 10.3 |
| 2 3 −4 | 1.5009 | 61.76 | 2 | 91.6 | 2.3 | 43.2 | 11.2 |
| −1 4 3 | 1.5007 | 61.77 | 2 | 27.2 | 0.2 | 32.9 | 6.5 |
| 1 4 −3 | 1.4991 | 61.84 | 2 | 28.6 | 0.2 | 36.3 | 7.9 |
| 2 −4 0 | 1.4937 | 62.09 | 2 | 24.7 | 0.2 | 27.9 | 4.6 |
| 1 −4 3 | 1.4925 | 62.14 | 2 | 24.0 | 0.2 | 28.4 | 4.8 |
| −3 3 1 | 1.4868 | 62.41 | 2 | 51.5 | 0.7 | 27.3 | 4.4 |
| 1 −3 5 | 1.4845 | 62.51 | 2 | 52.6 | 0.7 | 29.0 | 4.9 |
| 3 3 −1 | 1.4646 | 63.47 | 2 | 82.9 | 1.8 | 45.4 | 11.9 |
| 1 3 5 | 1.4645 | 63.47 | 2 | 83.4 | 1.8 | 45.1 | 11.7 |
| 3 0 −5 | 1.4571 | 63.83 | 2 | 28.8 | 0.2 | 23.6 | 3.2 |
| 1 0 −7 | 1.4560 | 63.88 | 2 | 32.5 | 0.3 | 21.7 | 2.7 |
| 4 0 0 | 1.4544 | 63.96 | 2 | 221.2 | 12.6 | 91.9 | 48.2 |
| 2 0 6 | 1.4527 | 64.04 | 2 | 216.8 | 12.0 | 88.4 | 44.5 |
| 2 3 4 | 1.4455 | 64.40 | 2 | 71.3 | 1.3 | 27.5 | 4.3 |
| 0 4 4 | 1.4297 | 65.20 | 2 | 195.6 | 9.4 | 65.6 | 23.9 |
| 2 4 −2 | 1.4289 | 65.24 | 2 | 200.0 | 9.8 | 67.9 | 25.6 |
| 4 −1 0 | 1.4280 | 65.29 | 2 | 95.6 | 2.2 | 42.7 | 10.1 |
| 2 −4 2 | 1.4278 | 65.30 | 2 | 171.9 | 7.2 | 21.7 | 2.6 |
| −3 1 5 | 1.4275 | 65.31 | 2 | 71.6 | 1.3 | 38.2 | 8.1 |
| 2 −1 6 | 1.4261 | 65.39 | 2 | 98.0 | 2.3 | 44.4 | 10.9 |
| 1 1 −7 | 1.4258 | 65.40 | 2 | 69.5 | 1.2 | 36.2 | 7.2 |
| 3 1 −5 | 1.4237 | 65.51 | 2 | 36.9 | 0.3 | 40.9 | 9.2 |
| −1 1 7 | 1.4233 | 65.53 | 2 | 31.3 | 0.2 | 33.6 | 6.2 |
| 1 0 7 | 1.4187 | 65.77 | 2 | 15.5 | 0.1 | 26.9 | 4.0 |
| −4 1 2 | 1.3953 | 67.02 | 2 | 46.3 | 0.5 | 33.6 | 6.0 |
| −2 2 6 | 1.3942 | 67.08 | 2 | 26.0 | 0.2 | 27.2 | 3.9 |
| 1 −1 7 | 1.3930 | 67.14 | 2 | 52.9 | 0.6 | 40.6 | 8.8 |
| −3 3 3 | 1.3904 | 67.29 | 2 | 28.7 | 0.2 | 41.4 | 9.1 |
| 0 3 −6 | 1.3879 | 67.42 | 2 | 23.4 | 0.1 | 38.5 | 7.9 |
| 4 1 −2 | 1.3874 | 67.45 | 2 | 42.8 | 0.4 | 38.2 | 7.7 |
| 1 1 7 | 1.3861 | 67.52 | 2 | 37.1 | 0.3 | 36.7 | 7.1 |
| 4 0 2 | 1.3811 | 67.80 | 2 | 30.8 | 0.2 | 36.0 | 6.8 |
| 3 0 5 | 1.3803 | 67.85 | 2 | 31.3 | 0.2 | 35.1 | 6.5 |
| 0 3 6 | 1.3762 | 68.07 | 2 | 5.4 | 0.0 | 28.2 | 4.1 |
| 3 3 −3 | 1.3759 | 68.09 | 2 | 3.3 | 0.0 | 28.2 | 4.1 |
| 4 −1 2 | 1.3591 | 69.05 | 2 | 17.5 | 0.1 | 28.0 | 4.0 |
| 4 1 2 | 1.3494 | 69.62 | 2 | 89.8 | 1.7 | 43.5 | 9.6 |
| 3 1 5 | 1.3487 | 69.66 | 2 | 82.9 | 1.5 | 31.3 | 5.0 |
| 4 −2 0 | 1.3482 | 69.69 | 2 | 13.9 | 0.0 | 33.3 | 5.6 |
| 2 −2 6 | 1.3463 | 69.80 | 2 | 20.7 | 0.1 | 27.2 | 3.7 |
| −3 2 5 | 1.3453 | 69.86 | 2 | 186.4 | 7.4 | 57.6 | 16.8 |
| 1 2 −7 | 1.3433 | 69.98 | 2 | 182.3 | 7.1 | 48.4 | 11.8 |

### Limits

Texture, absorption, anomalous scattering and diffuse scattering are left out. No thermal factors or expansion could be calculated for S377, since too many of its interpolated phonons in the learned potential are imaginary.
